# Simulated properties of TbPrHf2F14, polymorph F1 (part 3 of 3)

The nominal charges in TbPrHf2F14 are Tb +3, Pr +3, Hf +4 and F -1. A structure search gave the polymorphs and their orderings their names. “The learned potential” is the interatomic potential of that search. PET-MAD and PET-OMat are open learned potentials, and are named wherever they're used. These logs supplement a report on the compound, whose other calculations supply the inputs that aren't derived here.

F1-2, one ordering of polymorph F1, as relaxed in r²SCAN+rVV10 with no U, in fractional coordinates:
P-1; a 5.627, b 9.097, c 11.330, α 73.0, β 89.9, γ 89.9
Tb 2i 0.260 0.079 0.234
Pr 2i 0.242 0.580 0.735
Hf 2i 0.254 0.736 0.041
Hf 2i 0.243 0.221 0.546
F 2i 0.955 0.128 0.087
F 2i 0.593 0.187 0.268
F 2i 0.736 0.418 0.053
F 2i 0.942 0.311 0.461
F 2i 0.892 0.699 0.770
F 2i 0.445 0.366 0.420
F 2i 0.446 0.174 0.047
F 2i 0.219 0.379 0.636
F 2i 0.031 0.362 0.864
F 2i 0.554 0.409 0.826
F 2i 0.729 0.111 0.864
F 2i 0.758 0.922 0.558
F 2i 0.956 0.925 0.324
F 2i 0.473 0.873 0.354
Tb has 8 F at 2.19–2.36 Å; Pr has 8 F at 2.31–2.43 Å; Hf has 6 F at 1.99–2.01 Å.
By those neighbours, no two Tb share an anion; no two Pr share an anion; no two Hf share an anion. All the bonds between cations and anions together form a three-dimensional network.

A calculation below may use another cell or other axes, or relax the structure again.

## Bound pairs of defects in polymorph F1 of TbPrHf₂F₁₄

Defects of opposite charge attract, and two antisites that undo each other can sit side by side. So the cheapest neutral exchanges or pairs of vacancies were put in one cell and relaxed, the first on its chosen site and the second on the nearest site of its kind. A vacancy near its own interstitial wasn't tried. Such a pair may heal, but where it doesn't it can be much cheaper than the two apart. Such a cell is neutral, but its dipole still meets its images. That is taken away as for two point charges, of the size that the two have when apart, in the static permittivity, and half of it joins the error bar, taken at their nominal charges if those are larger.

The supercell of 72 atoms, the settings of VASP's r²SCAN+rVV10, the formation energy and the crystal's chemical potentials are those of the native point defects. There the perfect cell's energy was −1067.1467 eV, and HSE06's band edges gave E_v = −4.260 eV and a gap of 9.36 eV.

### The Pr-on-Tb antisite with the Tb-on-Pr antisite

The two sites are 4.28 Å apart in the perfect crystal. VASP printed this energy after each step of the relaxation, in eV, and then these last iterations.

```
   1 F= -.10660701E+04 E0= -.10660701E+04  d E =-.688999E-37
   1 F= -.10668079E+04 E0= -.10668079E+04  d E =-.106681E+04
   2 F= -.10669901E+04 E0= -.10669901E+04  d E =-.106699E+04
   3 F= -.10670086E+04 E0= -.10670086E+04  d E =-.106701E+04
   4 F= -.10670395E+04 E0= -.10670395E+04  d E =-.106704E+04
   5 F= -.10670423E+04 E0= -.10670423E+04  d E =-.106704E+04
   6 F= -.10670440E+04 E0= -.10670440E+04  d E =-.106704E+04
   7 F= -.10670444E+04 E0= -.10670444E+04  d E =-.106704E+04
   1 F= -.10670445E+04 E0= -.10670445E+04  d E =-.699701E-51

       N       E                     dE             d eps       ncg     rms          rms(c)
...
DAV:   3    -0.106704613964E+04    0.15466E-01   -0.20617E-02   608   0.716E-01    0.452E-01
DAV:   4    -0.106704478859E+04    0.13511E-02   -0.23028E-02   616   0.484E-01    0.272E-01
DAV:   5    -0.106704513356E+04   -0.34497E-03   -0.91376E-03   624   0.355E-01    0.173E-01
DAV:   6    -0.106704466638E+04    0.46717E-03   -0.11107E-03   552   0.153E-01    0.123E-01
DAV:   7    -0.106704449244E+04    0.17394E-03   -0.19810E-03   504   0.154E-01    0.387E-02
DAV:   8    -0.106704452505E+04   -0.32612E-04   -0.35338E-04   392   0.642E-02
   1 F= -.10670445E+04 E0= -.10670445E+04  d E =-.699701E-51

  free  energy   TOTEN  =     -1067.04452505 eV
  energy  without entropy=    -1067.04452505  energy(sigma->0) =    -1067.04452505
```

With the other k-point the same atoms gave this.

```
   1 F= -.10669593E+04 E0= -.10669593E+04  d E =-.695263E-14
```

Among the native defects, the two relaxed states gave these values.

| State | E_defect − E_perfect (eV) | Far atoms' constant (V) | E_corr (eV) | E_f against the pure elements, at E_F = 0 (eV) |
|---|---|---|---|---|
| Pr-on-Tb antisite at 0 | 2.258 | 0.000 | 0.000 | 0.46 |
| Tb-on-Pr antisite at 0 | −2.117 | 0.000 | 0.000 | −0.32 |

The pair's cell lies −1067.0445 − (−1067.1467) = 0.102 eV from the perfect one, and its largest force ended at 0.018 eV/Å. The relaxation and the second sampling of k took 16 min of wall time on 16 CPU cores. Far apart the two are cheapest at charges 0 and 0, where they cost (2.258) + (0.000) + (−2.117) + (0.000) = 0.141 eV, counting each one's difference and its correction. Their binding energy is 0.141 − (0.102) = 0.04 ± 0.03 eV, where a positive value means that they attract. The error bar covers the k-points, the corrections and the three relaxations, and leaves out strain between images and the functional. An exchange adds and removes nothing, so the pair costs 0.10 eV under any conditions.

### The Hf-on-Tb antisite with the Tb-on-Hf antisite

The two sites are 4.11 Å apart in the perfect crystal. VASP printed this energy after each step of the relaxation, in eV, and then these last iterations.

```
   1 F= -.10618690E+04 E0= -.10618690E+04  d E =-.382881E-27
   1 F= -.10656225E+04 E0= -.10656225E+04  d E =-.106562E+04
   2 F= -.10653701E+04 E0= -.10653701E+04  d E =-.106537E+04
   3 F= -.10658688E+04 E0= -.10658688E+04  d E =-.106587E+04
   4 F= -.10658746E+04 E0= -.10658746E+04  d E =-.106587E+04
   5 F= -.10658911E+04 E0= -.10658911E+04  d E =-.106589E+04
   6 F= -.10658798E+04 E0= -.10658798E+04  d E =-.106588E+04
   7 F= -.10659008E+04 E0= -.10659008E+04  d E =-.106590E+04
   8 F= -.10659027E+04 E0= -.10659027E+04  d E =-.106590E+04
   9 F= -.10659026E+04 E0= -.10659026E+04  d E =-.106590E+04
  10 F= -.10656995E+04 E0= -.10656995E+04  d E =-.106570E+04
  11 F= -.10659031E+04 E0= -.10659031E+04  d E =-.106590E+04
  12 F= -.10658092E+04 E0= -.10658092E+04  d E =-.106581E+04
  13 F= -.10658992E+04 E0= -.10658992E+04  d E =-.106590E+04
  14 F= -.10659007E+04 E0= -.10659007E+04  d E =-.106590E+04
   1 F= -.10659011E+04 E0= -.10659011E+04  d E =-.909834E-15

       N       E                     dE             d eps       ncg     rms          rms(c)
DAV:   1    -0.106590115001E+04   -0.10659E+04   -0.53797E-05   336   0.161E-02    0.123E-02
DAV:   2    -0.106590114720E+04    0.28122E-05   -0.69865E-06   312   0.609E-03    0.132E-02
DAV:   3    -0.106590114686E+04    0.33728E-06   -0.24299E-06   312   0.317E-03
   1 F= -.10659011E+04 E0= -.10659011E+04  d E =-.909834E-15

  free  energy   TOTEN  =     -1065.90114686 eV
  energy  without entropy=    -1065.90114686  energy(sigma->0) =    -1065.90114686
```

With the other k-point the same atoms gave this.

```
   1 F= -.10658178E+04 E0= -.10658178E+04  d E =-.409064E-11
```

Among the native defects, the two relaxed states gave these values.

| State | E_defect − E_perfect (eV) | Far atoms' constant (V) | E_corr (eV) | E_f against the pure elements, at E_F = 0 (eV) |
|---|---|---|---|---|
| Hf-on-Tb antisite at +1 | −14.013 | 0.045 | 0.231 | −4.04 |
| Tb-on-Hf antisite at −1 | 15.452 | −0.014 | 0.262 | 5.97 |

The pair's cell lies −1065.9011 − (−1067.1467) = 1.246 eV from the perfect one, and its largest force ended at 0.136 eV/Å. The relaxation and the second sampling of k took 23 min of wall time on 16 CPU cores. Far apart the two are cheapest at charges +1 and −1, where they cost (−14.013) + (0.231) + (15.452) + (0.262) = 1.932 eV, counting each one's difference and its correction. Two such point charges attract by 0.557 eV among their images and by 0.495 eV alone, so +0.063 eV is added to the pair's cell. Their binding energy is 1.932 − (1.308) = 0.62 ± 0.11 eV, where a positive value means that they attract. The error bar covers the k-points, the corrections and the three relaxations, and leaves out strain between images and the functional. An exchange adds and removes nothing, so the pair costs 1.31 eV under any conditions.

### The Hf-on-Pr antisite with the Pr-on-Hf antisite

The two sites are 4.13 Å apart in the perfect crystal. VASP printed this energy after each step of the relaxation, in eV, and then these last iterations.

```
   1 F= -.10563095E+04 E0= -.10563095E+04  d E =-.802178E-14
   1 F= -.10635102E+04 E0= -.10635102E+04  d E =-.106351E+04
   2 F= -.10647493E+04 E0= -.10647493E+04  d E =-.106475E+04
   3 F= -.10647970E+04 E0= -.10647970E+04  d E =-.106480E+04
   4 F= -.10649713E+04 E0= -.10649713E+04  d E =-.106497E+04
   5 F= -.10651424E+04 E0= -.10651424E+04  d E =-.106514E+04
   6 F= -.10651578E+04 E0= -.10651578E+04  d E =-.106516E+04
   7 F= -.10651855E+04 E0= -.10651855E+04  d E =-.106519E+04
   8 F= -.10651931E+04 E0= -.10651931E+04  d E =-.106519E+04
   9 F= -.10652034E+04 E0= -.10652034E+04  d E =-.106520E+04
  10 F= -.10651815E+04 E0= -.10651815E+04  d E =-.106518E+04
  11 F= -.10652116E+04 E0= -.10652116E+04  d E =-.106521E+04
  12 F= -.10652157E+04 E0= -.10652157E+04  d E =-.106522E+04
  13 F= -.10651478E+04 E0= -.10651478E+04  d E =-.106515E+04
  14 F= -.10652182E+04 E0= -.10652182E+04  d E =-.106522E+04
  15 F= -.10652202E+04 E0= -.10652202E+04  d E =-.106522E+04
  16 F= -.10650638E+04 E0= -.10650638E+04  d E =-.106506E+04
  17 F= -.10652218E+04 E0= -.10652218E+04  d E =-.106522E+04
  18 F= -.10652190E+04 E0= -.10652190E+04  d E =-.106522E+04
  19 F= -.10652237E+04 E0= -.10652237E+04  d E =-.106522E+04
  20 F= -.10651957E+04 E0= -.10651957E+04  d E =-.106520E+04
  21 F= -.10652310E+04 E0= -.10652310E+04  d E =-.106523E+04
  22 F= -.10652333E+04 E0= -.10652333E+04  d E =-.106523E+04
  23 F= -.10651891E+04 E0= -.10651891E+04  d E =-.106519E+04
  24 F= -.10652300E+04 E0= -.10652300E+04  d E =-.106523E+04
   1 F= -.10652307E+04 E0= -.10652307E+04  d E =-.267368E-51

       N       E                     dE             d eps       ncg     rms          rms(c)
DAV:   1    -0.106523070017E+04   -0.10652E+04   -0.16339E-04   336   0.243E-02    0.104E-02
DAV:   2    -0.106523070337E+04   -0.32051E-05   -0.34236E-05   312   0.110E-02    0.131E-02
DAV:   3    -0.106523070469E+04   -0.13117E-05   -0.13342E-05   312   0.672E-03
   1 F= -.10652307E+04 E0= -.10652307E+04  d E =-.267368E-51

  free  energy   TOTEN  =     -1065.23070469 eV
  energy  without entropy=    -1065.23070469  energy(sigma->0) =    -1065.23070469
```

With the other k-point the same atoms gave this.

```
   1 F= -.10651465E+04 E0= -.10651465E+04  d E =-.295333E-16
```

Among the native defects, the two relaxed states gave these values.

| State | E_defect − E_perfect (eV) | Far atoms' constant (V) | E_corr (eV) | E_f against the pure elements, at E_F = 0 (eV) |
|---|---|---|---|---|
| Hf-on-Pr antisite at +1 | −15.879 | 0.079 | 0.197 | −4.14 |
| Pr-on-Hf antisite at −1 | 18.131 | −0.045 | 0.231 | 6.82 |

The pair's cell lies −1065.2307 − (−1067.1467) = 1.916 eV from the perfect one, and its largest force ended at 0.118 eV/Å. The relaxation and the second sampling of k took 52 min of wall time on 16 CPU cores. Far apart the two are cheapest at charges +1 and −1, where they cost (−15.879) + (0.197) + (18.131) + (0.231) = 2.680 eV, counting each one's difference and its correction. Two such point charges attract by 0.555 eV among their images and by 0.492 eV alone, so +0.063 eV is added to the pair's cell. Their binding energy is 2.680 − (1.979) = 0.70 ± 0.11 eV, where a positive value means that they attract. The error bar covers the k-points, the corrections and the three relaxations, and leaves out strain between images and the functional. An exchange adds and removes nothing, so the pair costs 1.98 eV under any conditions.

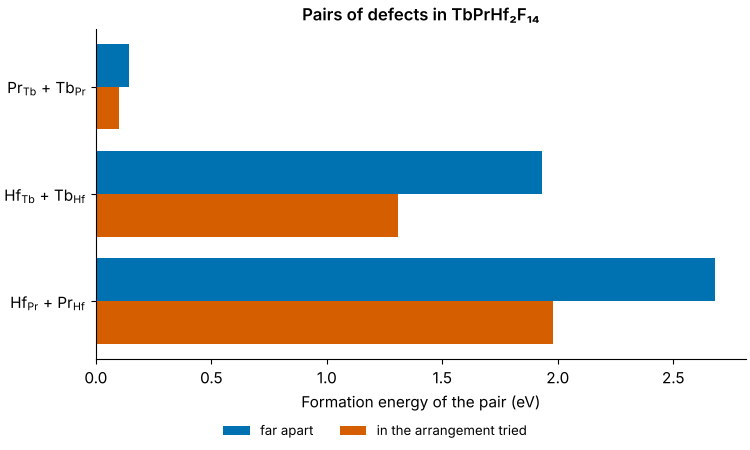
Each neutral pair's formation energy with its two defects far apart, and with the second on the nearest site of its kind to the first one's chosen site, which needn't be the closest pair in the crystal. The difference is their binding energy. A subscript is the site.

One arrangement of each pair was tried: the first defect on its chosen site, and the second on the nearest to that, which needn't be its own best. Another may bind more strongly.

## Optical transitions of the defects in polymorph F1 of TbPrHf₂F₁₄

Light moves an electron faster than the atoms can follow. So a defect absorbs at its level's distance from a band plus the energy by which its new charge then relaxes, and emits at that distance less the relaxation of its old one. Each of those relaxation energies needs one charge calculated with the atoms where the other charge had left them.

The supercell of 72 atoms, the settings of VASP's r²SCAN+rVV10, the formation energy and the crystal's chemical potentials are those of the native point defects. There the perfect cell's energy was −1067.1467 eV, and HSE06's band edges gave E_v = −4.260 eV and a gap of 9.36 eV.

In such a cell the atoms screen the old charge q′, and only the electrons screen the new one, q. A unit charge's images cost 0.8890 eV with the electronic permittivity (as DFT gave it for the dielectric response, with principal values of 2.23, 2.24 and 2.25) and 0.2761 eV with the static one, so the relaxed atoms hold a charge p = −q′(1 − 0.2761/0.8890). After Gake, Kumagai, Freysoldt and Oba, the correction is then the old charge's own, less 0.8890(q′ + p)², plus 0.8890(q + p)², less (q + p)C + (q − q′)C′. C is the constant by which the sudden change of potential at the far atoms differs from a point charge's, and C′ is the old charge's such constant, from its table. That point charge is put on the atom with the largest share of the orbital, if that is over a quarter, and otherwise on the defect. A transition's error bar has those two constants' scatter and the two states' change with k. Levels in the gap were taken with common defects first. The list needn't be complete, and some of its defects may be rare.

### The F interstitial (0/−1)

Among the native defects, the two relaxed states gave these values.

| State | E_defect − E_perfect (eV) | Far atoms' constant (V) | E_corr (eV) | E_f against the pure elements, at E_F = 0 (eV) |
|---|---|---|---|---|
| F interstitial at 0 | −2.369 | 0.000 | 0.000 | 0.49 |
| F interstitial at −1 | −4.810 | −0.080 | 0.196 | 2.50 |

At charge 0, with the atoms of charge −1, VASP ended with these iterations and levels, in eV.

```
       N       E                     dE             d eps       ncg     rms          rms(c)
DAV:   1    -0.106892447371E+04   -0.10689E+04   -0.16777E-02   888   0.145E-01    0.820E-01
DAV:   2    -0.106892422091E+04    0.25280E-03   -0.10436E-03   656   0.742E-02    0.739E-01
DAV:   3    -0.106892394287E+04    0.27804E-03   -0.56865E-04   656   0.402E-02
   1 F= -.10689239E+04 E0= -.10689196E+04  d E =-.866359E-02  mag=     1.0000

  free  energy   TOTEN  =     -1068.92394287 eV
  energy  without entropy=    -1068.91527928  energy(sigma->0) =    -1068.91961108

 spin component 1
 k-point     1 :       0.1880    0.2280    0.2500
  band No.  band energies     occupation
    275      -3.4761      1.00000
    276      -3.4550      1.00000
    277      -3.4372      1.00000
    278      -3.4263      1.00000
    279      -3.4126      1.00000
    280      -3.3901      1.00000
    281       4.7424      0.00000
    282       4.8172      0.00000
    283       4.8680      0.00000
    284       4.8996      0.00000
    285       4.9508      0.00000
    286       5.0045      0.00000
 spin component 2
 k-point     1 :       0.1880    0.2280    0.2500
  band No.  band energies     occupation
    274      -3.3424      1.00000
    275      -3.3347      1.00000
    276      -3.3137      0.99975
    277      -3.3053      0.99802
    278      -3.2922      0.97448
    279      -3.2776      0.82165
    280      -3.2530      0.20611
    281       4.7673      0.00000
    282       4.8207      0.00000
    283       4.8769      0.00000
    284       4.9023      0.00000
    285       4.9595      0.00000
```

This single point took 38 min of wall time on 16 CPU cores. Its potentials at the atoms were these, and are compared with those of the old charge's relaxed cell. Its atoms are F 1 to 57, Pr 58 to 61, Tb 62 to 65 and Hf 66 to 73.

```
       1 -83.4540       2 -82.9367       3 -83.4397       4 -83.6753       5 -82.8735
       6 -84.0257       7 -83.5796       8 -83.5284       9 -83.4905      10 -83.5638
      11 -83.4281      12 -83.5281      13 -83.4818      14 -83.6032      15 -83.7465
      16 -83.0059      17 -83.6839      18 -83.3836      19 -83.0772      20 -83.5531
      21 -83.6365      22 -83.5239      23 -83.5740      24 -83.7291      25 -83.5475
      26 -83.6829      27 -83.5682      28 -83.5211      29 -83.5436      30 -82.9680
      31 -83.3845      32 -83.8615      33 -82.9588      34 -83.6351      35 -83.6332
      36 -83.5099      37 -83.4176      38 -83.4695      39 -83.4924      40 -83.5007
      41 -83.3690      42 -83.4309      43 -83.6038      44 -82.9046      45 -83.5819
      46 -83.4193      47 -82.9060      48 -83.5207      49 -83.5664      50 -83.5177
      51 -83.6155      52 -83.6861      53 -83.6992      54 -83.7064      55 -83.7331
      56 -83.6121      57 -83.9599      58 -44.6587      59 -44.6231      60 -44.5072
      61 -44.6216      62 -42.0501      63 -42.0997      64 -42.0905      65 -42.1457
      66 -48.0522      67 -48.0552      68 -48.4099      69 -48.1751      70 -48.0072
      71 -48.0546      72 -48.1527      73 -48.1468
```

Here p = 0.689, and C = 0.257 V with a scatter of 0.153 V, so the correction is 0.196 − 0.8890 × (−0.311)² + 0.8890 × (0.689)² − (0.689)(0.257) − (+1)(−0.080) = +0.436 eV. Charge 0 then relaxes by (−1068.9196 + (0.436)) − (−1069.5154 + (0.000)) = 1.03 eV. At these atoms the hole is spread widely enough to count as a band's, so the defect's own relaxation energy may be larger than this.

At charge −1, with the atoms of charge 0, VASP ended with these iterations and levels, in eV.

```
       N       E                     dE             d eps       ncg     rms          rms(c)
...
DAV:   7    -0.106969556827E+04    0.33478E-02   -0.13170E-02   616   0.375E-01    0.161E+00
DAV:   8    -0.106969538288E+04    0.18539E-03   -0.18958E-03   592   0.104E-01    0.141E+00
DAV:   9    -0.106969502370E+04    0.35918E-03   -0.69853E-04   448   0.745E-02    0.111E+00
DAV:  10    -0.106969421733E+04    0.80637E-03   -0.24527E-03   616   0.133E-01    0.400E-01
DAV:  11    -0.106969398111E+04    0.23622E-03   -0.99790E-04   600   0.890E-02    0.106E-01
DAV:  12    -0.106969396260E+04    0.18514E-04   -0.84428E-05   328   0.269E-02
   1 F= -.10696940E+04 E0= -.10696940E+04  d E =-.113741E-46

  free  energy   TOTEN  =     -1069.69396260 eV
  energy  without entropy=    -1069.69396260  energy(sigma->0) =    -1069.69396260

 k-point     1 :       0.1880    0.2280    0.2500
  band No.  band energies     occupation
    275      -2.4468      2.00000
    276      -1.8475      2.00000
    277      -1.3545      2.00000
    278      -1.2327      2.00000
    279      -0.3289      2.00000
    280       1.3938      2.00000
    281       4.6058      0.00000
    282       4.6585      0.00000
    283       4.6748      0.00000
    284       4.7028      0.00000
    285       4.7404      0.00000
    286       4.7612      0.00000
```

This single point took 2 min of wall time on 16 CPU cores. Its potentials at the atoms were these, and are compared with those of the old charge's relaxed cell. Its atoms are F 1 to 57, Pr 58 to 61, Tb 62 to 65 and Hf 66 to 73.

```
       1 -83.9406       2 -82.7060       3 -83.8310       4 -83.6271       5 -82.9720
       6 -82.5078       7 -83.9673       8 -82.8863       9 -83.7865      10 -83.7455
      11 -83.8971      12 -83.8555      13 -83.5876      14 -83.9369      15 -83.4995
      16 -82.8338      17 -83.3971      18 -83.8652      19 -82.1478      20 -83.9368
      21 -83.6754      22 -83.9023      23 -82.8005      24 -83.8034      25 -82.8208
      26 -83.8074      27 -83.2697      28 -83.6417      29 -83.8011      30 -82.4411
      31 -83.6359      32 -79.8919      33 -82.9741      34 -83.1859      35 -83.9449
      36 -83.6802      37 -83.8668      38 -83.9994      39 -83.5350      40 -83.9130
      41 -83.8337      42 -83.8309      43 -83.8571      44 -82.8401      45 -83.5459
      46 -83.9379      47 -82.9440      48 -83.9646      49 -83.6622      50 -83.9352
      51 -83.5547      52 -83.8721      53 -83.8658      54 -83.7341      55 -83.3932
      56 -83.1669      57 -79.8009      58 -44.7136      59 -44.6037      60 -44.8318
      61 -43.9034      62 -42.0301      63 -42.1230      64 -42.2785      65 -42.3011
      66 -48.3658      67 -48.5162      68 -46.9164      69 -48.2619      70 -48.4437
      71 -48.3785      72 -48.0949      73 -48.1647
```

Here p = 0.000, and C = −0.032 V with a scatter of 0.061 V, so the correction is 0.000 − 0.8890 × (0.000)² + 0.8890 × (−1.000)² − (−1.000)(−0.032) − (−1)(0.000) = +0.857 eV. Charge −1 then relaxes by (−1069.6940 + (0.857)) − (−1071.9568 + (0.196)) = 2.92 eV.

The level is the difference of the two formation energies, 2.50 − (0.49) = 2.01 eV above the valence band. A carrier spread out at the other charge's atoms, so the marked energies may be only bounds, with no band shape.

| The carrier comes from or goes to the | Zero-phonon line (eV) | Absorption (eV) | Emission (eV) | Width at 300 K (eV) |
|---|---|---|---|---|
| conduction band | 9.36 − 2.01 = 7.35 | 7.35 + 1.03 = 8.38 ± 0.13 or more | 7.35 − 2.92 = 4.42 ± 0.07 |  |
| valence band | 2.01 | 2.01 + 2.92 = 4.94 ± 0.07 | 2.01 − 1.03 = 0.98 ± 0.13 or less |  |

### The Hf-on-Tb antisite (+1/0)

Among the native defects, the two relaxed states gave these values.

| State | E_defect − E_perfect (eV) | Far atoms' constant (V) | E_corr (eV) | E_f against the pure elements, at E_F = 0 (eV) |
|---|---|---|---|---|
| Hf-on-Tb antisite at +1 | −14.013 | 0.045 | 0.231 | −4.04 |
| Hf-on-Tb antisite at 0 | −10.111 | 0.000 | 0.000 | 3.89 |

At charge +1, with the atoms of charge 0, VASP ended with these iterations and levels, in eV.

```
       N       E                     dE             d eps       ncg     rms          rms(c)
DAV:   1    -0.108034653739E+04   -0.10803E+04   -0.27647E-04   336   0.329E-02    0.291E-02
DAV:   2    -0.108034655358E+04   -0.16187E-04   -0.83357E-05   336   0.182E-02    0.334E-02
DAV:   3    -0.108034654743E+04    0.61495E-05   -0.38522E-05   336   0.115E-02
   1 F= -.10803465E+04 E0= -.10803465E+04  d E =-.707951E-17

  free  energy   TOTEN  =     -1080.34654743 eV
  energy  without entropy=    -1080.34654743  energy(sigma->0) =    -1080.34654743

 k-point     1 :       0.1880    0.2280    0.2500
  band No.  band energies     occupation
    271      -3.1654      2.00000
    272      -3.1350      2.00000
    273      -3.0597      2.00000
    274      -3.0006      2.00000
    275      -2.9663      2.00000
    276      -2.9126      2.00000
    277       2.3270      0.00000
    278       3.7887      0.00000
    279       3.9275      0.00000
    280       4.0043      0.00000
    281       4.5792      0.00000
    282       4.7558      0.00000
```

This single point took 5 min of wall time on 16 CPU cores. Its potentials at the atoms were these, and are compared with those of the old charge's relaxed cell. Its atoms are F 1 to 56, Pr 57 to 60, Tb 61 to 63 and Hf 64 to 72.

```
       1 -83.5639       2 -84.1651       3 -83.5827       4 -83.4142       5 -82.4220
       6 -83.7877       7 -84.7925       8 -83.4768       9 -83.2705      10 -83.5176
      11 -83.6025      12 -83.4966      13 -83.5335      14 -83.5334      15 -83.4435
      16 -82.2920      17 -83.4716      18 -83.2724      19 -84.0800      20 -83.4030
      21 -83.4206      22 -83.4110      23 -84.6777      24 -85.0911      25 -83.7204
      26 -83.6950      27 -83.6876      28 -83.5755      29 -84.6972      30 -82.7956
      31 -83.5963      32 -83.8643      33 -82.4048      34 -83.3077      35 -83.5727
      36 -83.1968      37 -83.3037      38 -83.3837      39 -83.5291      40 -83.4308
      41 -83.5904      42 -83.4917      43 -83.5735      44 -82.3985      45 -83.4070
      46 -83.4500      47 -82.6671      48 -83.5561      49 -83.4645      50 -84.7314
      51 -83.2134      52 -83.7254      53 -83.3242      54 -84.9091      55 -83.3599
      56 -83.5379      57 -44.3516      58 -44.7382      59 -44.3765      60 -44.8290
      61 -41.8208      62 -41.9921      63 -41.8386      64 -50.8771      65 -47.9023
      66 -48.2926      67 -48.3993      68 -48.3476      69 -48.2969      70 -48.2893
      71 -47.8695      72 -48.3244
```

Here p = 0.000, and C = 0.070 V with a scatter of 0.064 V, so the correction is 0.000 − 0.8890 × (0.000)² + 0.8890 × (1.000)² − (1.000)(0.070) − (+1)(0.000) = +0.819 eV. Charge +1 then relaxes by (−1080.3465 + (0.819)) − (−1081.1596 + (0.231)) = 1.40 eV.

At charge 0, with the atoms of charge +1, VASP ended with these iterations and levels, in eV.

```
       N       E                     dE             d eps       ncg     rms          rms(c)
DAV:   1    -0.107681083804E+04   -0.10768E+04   -0.16083E-02   712   0.665E-02    0.966E-02
DAV:   2    -0.107681129104E+04   -0.45300E-03   -0.48047E-03   704   0.309E-02    0.104E-01
DAV:   3    -0.107681142561E+04   -0.13457E-03   -0.13111E-03   704   0.161E-02
   1 F= -.10768114E+04 E0= -.10768114E+04  d E =-.310338E-07  mag=     1.0000

  free  energy   TOTEN  =     -1076.81142561 eV
  energy  without entropy=    -1076.81142558  energy(sigma->0) =    -1076.81142560

 spin component 1
 k-point     1 :       0.1880    0.2280    0.2500
  band No.  band energies     occupation
    272      -3.3294      1.00000
    273      -3.3029      1.00000
    274      -3.2420      1.00000
    275      -3.1386      1.00000
    276      -3.0810      1.00000
    277       4.5551      1.00000
    278       4.6982      0.00000
    279       4.7591      0.00000
    280       4.7792      0.00000
    281       4.8105      0.00000
    282       4.8616      0.00000
    283       4.9010      0.00000
 spin component 2
 k-point     1 :       0.1880    0.2280    0.2500
  band No.  band energies     occupation
    271      -3.3642      1.00000
    272      -3.3256      1.00000
    273      -3.3015      1.00000
    274      -3.2401      1.00000
    275      -3.1331      1.00000
    276      -3.0798      1.00000
    277       4.7221      0.00000
    278       4.7898      0.00000
    279       4.8104      0.00000
    280       4.8452      0.00000
    281       4.8907      0.00000
    282       4.9215      0.00000
```

This single point took 12 min of wall time on 16 CPU cores. Its potentials at the atoms were these, and are compared with those of the old charge's relaxed cell. Its atoms are F 1 to 56, Pr 57 to 60, Tb 61 to 63 and Hf 64 to 72.

```
       1 -83.4185       2 -82.8115       3 -83.4572       4 -83.7388       5 -82.7863
       6 -83.6900       7 -83.5761       8 -83.7096       9 -83.5489      10 -83.6328
      11 -83.5961      12 -83.5631      13 -83.6297      14 -83.6648      15 -83.7343
      16 -82.8466      17 -83.4498      18 -83.7450      19 -82.9237      20 -83.8069
      21 -83.6407      22 -83.6600      23 -83.4546      24 -83.6498      25 -83.8797
      26 -83.6436      27 -83.8208      28 -83.4893      29 -83.5507      30 -82.6422
      31 -83.5865      32 -83.7815      33 -82.8748      34 -83.6890      35 -83.7321
      36 -83.6650      37 -83.5598      38 -83.6883      39 -83.6935      40 -83.7530
      41 -83.6760      42 -83.7416      43 -83.4814      44 -82.7360      45 -83.4807
      46 -83.6070      47 -82.8157      48 -83.6654      49 -83.5409      50 -83.5383
      51 -83.5526      52 -83.6297      53 -83.9145      54 -83.6321      55 -83.8593
      56 -83.5414      57 -44.7650      58 -44.6889      59 -44.6582      60 -44.7050
      61 -42.2188      62 -42.1076      63 -42.2096      64 -47.1404      65 -48.2230
      66 -47.8507      67 -48.2577      68 -47.8386      69 -48.0429      70 -48.1570
      71 -48.2989      72 -47.9151
```

Here p = −0.689, and C = −0.186 V with a scatter of 0.103 V, so the correction is 0.231 − 0.8890 × (0.311)² + 0.8890 × (−0.689)² − (−0.689)(−0.186) − (−1)(0.045) = +0.484 eV. Charge 0 then relaxes by (−1076.8114 + (0.484)) − (−1077.2579 + (0.000)) = 0.93 eV.

The level is the difference of the two formation energies, 3.89 − (−4.04) = 7.93 eV above the valence band. Between the two relaxed structures the atoms move by ΔQ = √(Σ m Δr²) = 3.09 amu^½ Å, and the furthest by 0.31 Å. ΔQ counts only the supercell's atoms, so the frequency takes the relaxation energies E′ before any correction, 0.813 eV at charge +1 and 0.446 eV at 0. Taking that one coordinate as harmonic, ħω = ħ√(2E′)/ΔQ is then 26.7 and 19.8 meV. The Huang–Rhys factors, the corrected energies over those, are 52.5 and 47.1. An emission band's width is √(8 ln 2) S_g ħω_g √(coth(ħω_e/2kT)/S_e), where g is the state that it ends in and e the one that it starts from.

| The carrier comes from or goes to the | Zero-phonon line (eV) | Absorption (eV) | Emission (eV) | Width at 300 K (eV) |
|---|---|---|---|---|
| conduction band | 9.36 − 7.93 = 1.43 | 1.43 + 1.40 = 2.83 ± 0.07 | 1.43 − 0.93 = 0.50 ± 0.12 | 0.44 |
| valence band | 7.93 | 7.93 + 0.93 = 8.86 ± 0.12 | 7.93 − 1.40 = 6.53 ± 0.07 | 0.80 |

### The Hf-on-Pr antisite (+1/0)

Among the native defects, the two relaxed states gave these values.

| State | E_defect − E_perfect (eV) | Far atoms' constant (V) | E_corr (eV) | E_f against the pure elements, at E_F = 0 (eV) |
|---|---|---|---|---|
| Hf-on-Pr antisite at +1 | −15.879 | 0.079 | 0.197 | −4.14 |
| Hf-on-Pr antisite at 0 | −12.089 | 0.000 | 0.000 | 3.71 |

At charge +1, with the atoms of charge 0, VASP ended with these iterations and levels, in eV.

```
       N       E                     dE             d eps       ncg     rms          rms(c)
...
DAV:  10    -0.108216521139E+04    0.51647E-02   -0.85583E-03   688   0.257E-01    0.177E+00
DAV:  11    -0.108216192590E+04    0.32855E-02   -0.51766E-03   608   0.215E-01    0.997E-01
DAV:  12    -0.108216076634E+04    0.11596E-02   -0.24536E-03   672   0.139E-01    0.564E-01
DAV:  13    -0.108216048054E+04    0.28580E-03   -0.17898E-04   336   0.435E-02    0.439E-01
DAV:  14    -0.108216012298E+04    0.35756E-03   -0.10068E-03   520   0.879E-02    0.166E-01
DAV:  15    -0.108216008869E+04    0.34293E-04   -0.11023E-04   336   0.299E-02
   1 F= -.10821601E+04 E0= -.10821601E+04  d E =-.474533E-43

  free  energy   TOTEN  =     -1082.16008869 eV
  energy  without entropy=    -1082.16008869  energy(sigma->0) =    -1082.16008869

 k-point     1 :       0.1880    0.2280    0.2500
  band No.  band energies     occupation
    270      -3.2057      2.00000
    271      -3.1567      2.00000
    272      -3.0869      2.00000
    273      -3.0612      2.00000
    274      -3.0092      2.00000
    275      -2.9648      2.00000
    276       2.1599      0.00000
    277       3.6318      0.00000
    278       3.7307      0.00000
    279       3.8450      0.00000
    280       4.3622      0.00000
    281       4.6928      0.00000
```

This single point took 2 min of wall time on 16 CPU cores. Its potentials at the atoms were these, and are compared with those of the old charge's relaxed cell. Its atoms are F 1 to 56, Pr 57 to 59, Tb 60 to 63 and Hf 64 to 72.

```
       1 -83.3821       2 -82.4241       3 -83.5081       4 -83.4467       5 -82.8709
       6 -83.5235       7 -83.6038       8 -84.6473       9 -84.7213      10 -84.8743
      11 -83.3038      12 -84.9560      13 -83.6734      14 -83.6809      15 -84.8010
      16 -83.9789      17 -83.6795      18 -83.8641      19 -82.5046      20 -83.9900
      21 -84.7123      22 -83.5473      23 -83.2434      24 -83.5100      25 -83.7344
      26 -83.6716      27 -83.7211      28 -83.5045      29 -83.4497      30 -82.3929
      31 -83.4295      32 -83.5760      33 -84.1735      34 -83.3604      35 -83.4699
      36 -83.3446      37 -83.2427      38 -83.6438      39 -83.6642      40 -83.6566
      41 -83.2712      42 -83.5942      43 -83.5995      44 -82.7118      45 -83.6472
      46 -83.3195      47 -82.4248      48 -83.4755      49 -83.6398      50 -83.3032
      51 -83.2915      52 -83.6552      53 -83.7078      54 -83.4398      55 -83.7164
      56 -83.5142      57 -44.3979      58 -44.5233      59 -44.4165      60 -41.9933
      61 -42.3835      62 -41.9814      63 -42.3141      64 -51.0865      65 -48.4535
      66 -48.3807      67 -48.3687      68 -48.4047      69 -47.9068      70 -48.3624
      71 -47.9804      72 -48.3944
```

Here p = 0.000, and C = 0.063 V with a scatter of 0.063 V, so the correction is 0.000 − 0.8890 × (0.000)² + 0.8890 × (1.000)² − (1.000)(0.063) − (+1)(0.000) = +0.826 eV. Charge +1 then relaxes by (−1082.1601 + (0.826)) − (−1083.0258 + (0.197)) = 1.49 eV.

At charge 0, with the atoms of charge +1, VASP ended with these iterations and levels, in eV.

```
       N       E                     dE             d eps       ncg     rms          rms(c)
DAV:   1    -0.107874609337E+04   -0.10787E+04   -0.10429E-02   672   0.698E-02    0.860E-02
DAV:   2    -0.107874630862E+04   -0.21524E-03   -0.23689E-03   672   0.288E-02    0.861E-02
DAV:   3    -0.107874639194E+04   -0.83319E-04   -0.84670E-04   672   0.157E-02
   1 F= -.10787464E+04 E0= -.10787464E+04  d E =-.226040E-09  mag=     1.0000

  free  energy   TOTEN  =     -1078.74639194 eV
  energy  without entropy=    -1078.74639194  energy(sigma->0) =    -1078.74639194

 spin component 1
 k-point     1 :       0.1880    0.2280    0.2500
  band No.  band energies     occupation
    271      -3.3793      1.00000
    272      -3.3582      1.00000
    273      -3.2759      1.00000
    274      -3.0325      1.00000
    275      -3.0095      1.00000
    276       4.4850      1.00000
    277       4.6534      0.00000
    278       4.7153      0.00000
    279       4.7367      0.00000
    280       4.7543      0.00000
    281       4.8126      0.00000
    282       4.8243      0.00000
 spin component 2
 k-point     1 :       0.1880    0.2280    0.2500
  band No.  band energies     occupation
    270      -3.3878      1.00000
    271      -3.3762      1.00000
    272      -3.3573      1.00000
    273      -3.2501      1.00000
    274      -3.0305      1.00000
    275      -3.0029      1.00000
    276       4.6684      0.00000
    277       4.7395      0.00000
    278       4.7667      0.00000
    279       4.7918      0.00000
    280       4.8356      0.00000
    281       4.8500      0.00000
```

This single point took 19 min of wall time on 16 CPU cores. Its potentials at the atoms were these, and are compared with those of the old charge's relaxed cell. Its atoms are F 1 to 56, Pr 57 to 59, Tb 60 to 63 and Hf 64 to 72.

```
       1 -83.6060       2 -82.8329       3 -83.5330       4 -83.8453       5 -82.7760
       6 -83.7091       7 -83.6108       8 -83.4596       9 -83.4692      10 -83.5476
      11 -83.8332      12 -83.5758      13 -83.8847      14 -83.6070      15 -83.5327
      16 -82.8181      17 -83.6546      18 -83.8076      19 -82.8818      20 -83.9370
      21 -83.4750      22 -83.7860      23 -83.4942      24 -83.7760      25 -83.8330
      26 -83.7430      27 -83.7412      28 -83.7149      29 -83.5211      30 -82.8220
      31 -83.5010      32 -83.6945      33 -82.7919      34 -83.8011      35 -83.6810
      36 -83.6320      37 -83.6106      38 -83.6610      39 -83.8066      40 -83.5499
      41 -83.8523      42 -83.5964      43 -83.6971      44 -82.8678      45 -83.5496
      46 -83.7552      47 -82.9277      48 -83.8191      49 -83.4694      50 -83.8001
      51 -83.5558      52 -83.7152      53 -83.8365      54 -83.7422      55 -83.8709
      56 -83.6399      57 -44.8009      58 -44.5971      59 -44.7623      60 -42.3598
      61 -42.3365      62 -42.3272      63 -42.3289      64 -47.2464      65 -48.3117
      66 -47.9772      67 -48.1623      68 -48.1685      69 -48.3793      70 -47.9314
      71 -48.2904      72 -47.9498
```

Here p = −0.689, and C = −0.182 V with a scatter of 0.104 V, so the correction is 0.197 − 0.8890 × (0.311)² + 0.8890 × (−0.689)² − (−0.689)(−0.182) − (−1)(0.079) = +0.487 eV. Charge 0 then relaxes by (−1078.7464 + (0.487)) − (−1079.2354 + (0.000)) = 0.98 eV.

The level is the difference of the two formation energies, 3.71 − (−4.14) = 7.85 eV above the valence band. Between the two relaxed structures the atoms move by ΔQ = √(Σ m Δr²) = 3.15 amu^½ Å, and the furthest by 0.26 Å. ΔQ counts only the supercell's atoms, so the frequency takes the relaxation energies E′ before any correction, 0.866 eV at charge +1 and 0.489 eV at 0. Taking that one coordinate as harmonic, ħω = ħ√(2E′)/ΔQ is then 27.0 and 20.3 meV. The Huang–Rhys factors, the corrected energies over those, are 55.3 and 48.1. An emission band's width is √(8 ln 2) S_g ħω_g √(coth(ħω_e/2kT)/S_e), where g is the state that it ends in and e the one that it starts from.

| The carrier comes from or goes to the | Zero-phonon line (eV) | Absorption (eV) | Emission (eV) | Width at 300 K (eV) |
|---|---|---|---|---|
| conduction band | 9.36 − 7.85 = 1.51 | 1.51 + 1.49 = 3.00 ± 0.07 | 1.51 − 0.98 = 0.53 ± 0.11 | 0.45 |
| valence band | 7.85 | 7.85 + 0.98 = 8.83 ± 0.11 | 7.85 − 1.49 = 6.36 ± 0.07 | 0.83 |

### The Hf-on-Pr antisite (0/−1)

Among the native defects, the two relaxed states gave these values.

| State | E_defect − E_perfect (eV) | Far atoms' constant (V) | E_corr (eV) | E_f against the pure elements, at E_F = 0 (eV) |
|---|---|---|---|---|
| Hf-on-Pr antisite at 0 | −12.089 | 0.000 | 0.000 | 3.71 |
| Hf-on-Pr antisite at −1 | −7.438 | −0.077 | 0.199 | 12.82 |

At charge 0, with the atoms of charge −1, VASP ended with these iterations and levels, in eV.

```
       N       E                     dE             d eps       ncg     rms          rms(c)
DAV:   1    -0.107894266296E+04   -0.10789E+04   -0.10427E-02   672   0.500E-02    0.776E-02
DAV:   2    -0.107894274908E+04   -0.86118E-04   -0.85054E-04   672   0.232E-02    0.800E-02
DAV:   3    -0.107894275682E+04   -0.77420E-05   -0.12767E-04   672   0.106E-02
   1 F= -.10789428E+04 E0= -.10789428E+04  d E =-.131746E-13  mag=     1.0000

  free  energy   TOTEN  =     -1078.94275682 eV
  energy  without entropy=    -1078.94275682  energy(sigma->0) =    -1078.94275682

 spin component 1
 k-point     1 :       0.1880    0.2280    0.2500
  band No.  band energies     occupation
    271      -3.2404      1.00000
    272      -3.2150      1.00000
    273      -3.1721      1.00000
    274      -3.1435      1.00000
    275      -3.0877      1.00000
    276       3.5899      1.00000
    277       3.9751      0.00000
    278       4.2898      0.00000
    279       4.3175      0.00000
    280       4.4660      0.00000
    281       4.6071      0.00000
    282       4.6780      0.00000
 spin component 2
 k-point     1 :       0.1880    0.2280    0.2500
  band No.  band energies     occupation
    270      -3.2653      1.00000
    271      -3.2389      1.00000
    272      -3.2142      1.00000
    273      -3.1599      1.00000
    274      -3.1425      1.00000
    275      -3.0875      1.00000
    276       4.1686      0.00000
    277       4.3570      0.00000
    278       4.3701      0.00000
    279       4.4909      0.00000
    280       4.5960      0.00000
    281       4.6891      0.00000
```

This single point took 11 min of wall time on 16 CPU cores. Its potentials at the atoms were these, and are compared with those of the old charge's relaxed cell. Its atoms are F 1 to 56, Pr 57 to 59, Tb 60 to 63 and Hf 64 to 72.

```
       1 -83.5009       2 -82.6778       3 -83.5521       4 -83.6422       5 -82.7017
       6 -83.7044       7 -83.6261       8 -83.6766       9 -84.0592      10 -83.9433
      11 -83.6232      12 -83.8587      13 -84.0425      14 -83.6281      15 -83.8715
      16 -82.7049      17 -83.6739      18 -83.8958      19 -82.7841      20 -84.0207
      21 -83.9148      22 -83.7782      23 -83.3148      24 -83.7039      25 -83.6562
      26 -83.9862      27 -83.6366      28 -83.8744      29 -83.5023      30 -82.5450
      31 -83.5561      32 -83.6592      33 -83.1437      34 -83.5989      35 -83.5841
      36 -83.5006      37 -83.4370      38 -83.6055      39 -83.9939      40 -83.6212
      41 -83.5823      42 -83.5535      43 -83.7199      44 -82.6646      45 -83.5426
      46 -83.4213      47 -82.5184      48 -83.7282      49 -83.5716      50 -83.6244
      51 -83.3947      52 -83.8530      53 -83.7654      54 -83.5591      55 -83.7710
      56 -83.7377      57 -44.7285      58 -44.4762      59 -44.6956      60 -42.1633
      61 -42.2277      62 -42.2118      63 -42.2195      64 -47.4024      65 -48.8448
      66 -48.1987      67 -48.2058      68 -48.6528      69 -48.2462      70 -48.2734
      71 -48.1345      72 -48.3441
```

Here p = 0.689, and C = 0.247 V with a scatter of 0.169 V, so the correction is 0.199 − 0.8890 × (−0.311)² + 0.8890 × (0.689)² − (0.689)(0.247) − (+1)(−0.077) = +0.442 eV. Charge 0 then relaxes by (−1078.9428 + (0.442)) − (−1079.2354 + (0.000)) = 0.73 eV.

At charge −1, with the atoms of charge 0, VASP ended with these iterations and levels, in eV.

```
       N       E                     dE             d eps       ncg     rms          rms(c)
DAV:   1    -0.107454990621E+04   -0.10745E+04   -0.22765E-02   704   0.865E-02    0.154E-01
DAV:   2    -0.107455035554E+04   -0.44933E-03   -0.52328E-03   704   0.391E-02    0.162E-01
DAV:   3    -0.107455053180E+04   -0.17625E-03   -0.19190E-03   704   0.198E-02
   1 F= -.10745505E+04 E0= -.10745477E+04  d E =-.564323E-02  mag=     2.0000

  free  energy   TOTEN  =     -1074.55053180 eV
  energy  without entropy=    -1074.54488857  energy(sigma->0) =    -1074.54771018

 spin component 1
 k-point     1 :       0.1880    0.2280    0.2500
  band No.  band energies     occupation
    272      -3.3311      1.00000
    273      -3.3168      1.00000
    274      -3.3095      1.00000
    275      -3.0997      1.00000
    276       3.7159      1.00000
    277       4.7012      0.88045
    278       4.7345      0.11955
    279       4.7857      0.00000
    280       4.8168      0.00000
    281       4.8612      0.00000
    282       4.8709      0.00000
    283       4.8953      0.00000
 spin component 2
 k-point     1 :       0.1880    0.2280    0.2500
  band No.  band energies     occupation
    270      -3.3742      1.00000
    271      -3.3319      1.00000
    272      -3.3167      1.00000
    273      -3.3076      1.00000
    274      -3.2723      1.00000
    275      -3.0827      1.00000
    276       4.8508      0.00000
    277       4.8830      0.00000
    278       4.9073      0.00000
    279       4.9299      0.00000
    280       4.9513      0.00000
    281       4.9893      0.00000
```

This single point took 16 min of wall time on 16 CPU cores. Its potentials at the atoms were these, and are compared with those of the old charge's relaxed cell. Its atoms are F 1 to 56, Pr 57 to 59, Tb 60 to 63 and Hf 64 to 72.

```
       1 -83.5263       2 -82.7550       3 -83.5715       4 -83.7088       5 -82.8315
       6 -83.6126       7 -83.6728       8 -83.7425       9 -83.7421      10 -83.8441
      11 -83.6313      12 -83.8253      13 -83.7028      14 -83.7246      15 -83.6937
      16 -82.6133      17 -83.6462      18 -83.7174      19 -82.8304      20 -83.9094
      21 -83.7730      22 -83.6264      23 -83.4327      24 -83.6916      25 -83.7905
      26 -83.7052      27 -83.7649      28 -83.6095      29 -83.5883      30 -82.7762
      31 -83.5359      32 -83.6886      33 -82.9437      34 -83.6782      35 -83.6565
      36 -83.5528      37 -83.5137      38 -83.6396      39 -83.7297      40 -83.6230
      41 -83.6345      42 -83.6561      43 -83.6222      44 -82.8403      45 -83.6219
      46 -83.5559      47 -82.8238      48 -83.7132      49 -83.5599      50 -83.6706
      51 -83.5199      52 -83.7809      53 -83.8214      54 -83.6126      55 -83.8245
      56 -83.6207      57 -44.5435      58 -44.4703      59 -44.6333      60 -42.2842
      61 -42.3202      62 -42.2897      63 -42.2700      64 -47.1074      65 -47.9612
      66 -48.0036      67 -48.0929      68 -47.9824      69 -48.0090      70 -48.0429
      71 -47.9827      72 -48.0166
```

Here p = 0.000, and C = −0.369 V with a scatter of 0.085 V, so the correction is 0.000 − 0.8890 × (0.000)² + 0.8890 × (−1.000)² − (−1.000)(−0.369) − (−1)(0.000) = +0.519 eV. Charge −1 then relaxes by (−1074.5477 + (0.519)) − (−1074.5852 + (0.199)) = 0.36 eV. At these atoms the electron is spread widely enough to count as a band's, so the defect's own relaxation energy may be larger than this.

The level is the difference of the two formation energies, 12.82 − (3.71) = 9.11 eV above the valence band. At charge −1 an electron is on a host Hf 4.0 Å away. A carrier spread out at the other charge's atoms, so the marked energies may be only bounds, with no band shape.

| The carrier comes from or goes to the | Zero-phonon line (eV) | Absorption (eV) | Emission (eV) | Width at 300 K (eV) |
|---|---|---|---|---|
| conduction band | 9.36 − 9.11 = 0.25 | 0.25 + 0.73 = 0.99 ± 0.19 | 0.25 − 0.36 = −0.10 ± 0.09 or less (so no light) |  |
| valence band | 9.11 | 9.11 + 0.36 = 9.47 ± 0.09 or more | 9.11 − 0.73 = 8.37 ± 0.19 |  |

### The F vacancy (+1/0)

Among the native defects, the two relaxed states gave these values.

| State | E_defect − E_perfect (eV) | Far atoms' constant (V) | E_corr (eV) | E_f against the pure elements, at E_F = 0 (eV) |
|---|---|---|---|---|
| F vacancy at +1 | 6.289 | 0.096 | 0.180 | −0.65 |
| F vacancy at 0 | 9.706 | 0.000 | 0.000 | 6.85 |

At charge +1, with the atoms of charge 0, VASP ended with these iterations and levels, in eV.

```
       N       E                     dE             d eps       ncg     rms          rms(c)
...
DAV:   5    -0.105983843490E+04   -0.12349E-01   -0.17787E-01   600   0.103E+00    0.292E+00
DAV:   6    -0.105982493194E+04    0.13503E-01   -0.73574E-02   608   0.692E-01    0.146E+00
DAV:   7    -0.105982272918E+04    0.22028E-02   -0.10789E-02   616   0.291E-01    0.116E+00
DAV:   8    -0.105982250316E+04    0.22602E-03   -0.80662E-04   504   0.752E-02    0.832E-01
DAV:   9    -0.105982214608E+04    0.35707E-03   -0.25519E-03   544   0.149E-01    0.515E-02
DAV:  10    -0.105982224829E+04   -0.10221E-03   -0.45303E-04   392   0.586E-02
   1 F= -.10598222E+04 E0= -.10598222E+04  d E =-.440111E-40

  free  energy   TOTEN  =     -1059.82224829 eV
  energy  without entropy=    -1059.82224829  energy(sigma->0) =    -1059.82224829

 k-point     1 :       0.1880    0.2280    0.2500
  band No.  band energies     occupation
    267      -3.1642      2.00000
    268      -3.1279      2.00000
    269      -3.0573      2.00000
    270      -3.0140      2.00000
    271      -2.9759      2.00000
    272      -2.9306      2.00000
    273       2.2235      0.00000
    274       3.7729      0.00000
    275       4.5107      0.00000
    276       4.6570      0.00000
    277       4.7038      0.00000
    278       4.7448      0.00000
```

This single point took 2 min of wall time on 16 CPU cores. Its potentials at the atoms were these, and are compared with those of the old charge's relaxed cell. Its atoms are F 1 to 55, Pr 56 to 59, Tb 60 to 63 and Hf 64 to 71.

```
       1 -83.9560       2 -84.2705       3 -83.9450       4 -82.4160       5 -84.2476
       6 -84.5530       7 -83.5011       8 -83.3796       9 -83.3996      10 -83.8575
      11 -83.5730      12 -83.9149      13 -83.5945      14 -83.4883      15 -82.3204
      16 -83.3062      17 -83.3287      18 -83.4803      19 -83.4189      20 -83.4174
      21 -83.5234      22 -84.2160      23 -84.0147      24 -83.6025      25 -83.6285
      26 -83.6835      27 -83.8172      28 -83.7435      29 -82.6322      30 -83.3232
      31 -83.6290      32 -82.3972      33 -83.4444      34 -83.5046      35 -83.2974
      36 -83.3167      37 -83.5917      38 -83.4888      39 -83.3417      40 -83.5462
      41 -83.3291      42 -83.5055      43 -82.3897      44 -83.5557      45 -83.3850
      46 -83.3229      47 -83.4562      48 -83.4381      49 -83.8123      50 -83.4130
      51 -83.9653      52 -83.4985      53 -84.2916      54 -83.3951      55 -83.4953
      56 -44.3085      57 -46.0880      58 -44.2952      59 -44.5441      60 -43.5160
      61 -41.7566      62 -42.1170      63 -41.8384      64 -48.0238      65 -48.4289
      66 -48.3372      67 -48.1315      68 -48.1008      69 -47.9673      70 -48.0213
      71 -48.2224
```

Here p = 0.000, and C = 0.088 V with a scatter of 0.102 V, so the correction is 0.000 − 0.8890 × (0.000)² + 0.8890 × (1.000)² − (1.000)(0.088) − (+1)(0.000) = +0.801 eV. Charge +1 then relaxes by (−1059.8222 + (0.801)) − (−1060.8576 + (0.180)) = 1.66 eV.

At charge 0, with the atoms of charge +1, VASP ended with these iterations and levels, in eV.

```
       N       E                     dE             d eps       ncg     rms          rms(c)
DAV:   1    -0.105657680394E+04   -0.10566E+04   -0.61777E-03   672   0.447E-02    0.529E-02
DAV:   2    -0.105657691651E+04   -0.11256E-03   -0.10766E-03   672   0.189E-02    0.445E-02
DAV:   3    -0.105657693275E+04   -0.16246E-04   -0.27005E-04   672   0.100E-02
   1 F= -.10565769E+04 E0= -.10565769E+04  d E =-.283140E-13  mag=     1.0000

  free  energy   TOTEN  =     -1056.57693275 eV
  energy  without entropy=    -1056.57693275  energy(sigma->0) =    -1056.57693275

 spin component 1
 k-point     1 :       0.1880    0.2280    0.2500
  band No.  band energies     occupation
    268      -3.4259      1.00000
    269      -3.4087      1.00000
    270      -3.3090      1.00000
    271      -3.1586      1.00000
    272      -3.0805      1.00000
    273       4.3956      1.00000
    274       4.6563      0.00000
    275       4.7158      0.00000
    276       4.7446      0.00000
    277       4.7820      0.00000
    278       4.8320      0.00000
    279       4.8449      0.00000
 spin component 2
 k-point     1 :       0.1880    0.2280    0.2500
  band No.  band energies     occupation
    267      -3.4486      1.00000
    268      -3.4246      1.00000
    269      -3.4049      1.00000
    270      -3.3025      1.00000
    271      -3.1504      1.00000
    272      -3.0792      1.00000
    273       4.6712      0.00000
    274       4.7309      0.00000
    275       4.7475      0.00000
    276       4.7974      0.00000
    277       4.8459      0.00000
    278       4.8780      0.00000
```

This single point took 13 min of wall time on 16 CPU cores. Its potentials at the atoms were these, and are compared with those of the old charge's relaxed cell. Its atoms are F 1 to 55, Pr 56 to 59, Tb 60 to 63 and Hf 64 to 71.

```
       1 -83.4146       2 -83.1279       3 -83.4288       4 -82.9514       5 -83.1931
       6 -83.3841       7 -83.5603       8 -83.6045       9 -83.9046      10 -83.5512
      11 -83.6422      12 -83.4271      13 -83.6742      14 -83.8233      15 -82.8690
      16 -83.7622      17 -83.7947      18 -82.5104      19 -83.8443      20 -83.9110
      21 -83.7435      22 -83.3566      23 -83.9747      24 -83.8509      25 -83.8435
      26 -83.6979      27 -83.5203      28 -83.8760      29 -82.8263      30 -83.7412
      31 -83.6820      32 -82.9567      33 -83.6631      34 -83.9059      35 -83.7205
      36 -83.6833      37 -83.7126      38 -83.7736      39 -84.0266      40 -83.6860
      41 -83.9246      42 -83.7783      43 -82.8366      44 -83.5295      45 -83.7162
      46 -82.5338      47 -83.8757      48 -83.7578      49 -83.6865      50 -83.5366
      51 -83.6938      52 -83.8826      53 -83.5941      54 -83.9330      55 -83.6774
      56 -44.7921      57 -43.7447      58 -44.7807      59 -44.7383      60 -41.8640
      61 -42.3057      62 -42.0982      63 -42.2771      64 -48.2645      65 -47.9314
      66 -47.9786      67 -48.1656      68 -48.1639      69 -48.3947      70 -48.2464
      71 -48.2164
```

Here p = −0.689, and C = −0.144 V with a scatter of 0.079 V, so the correction is 0.180 − 0.8890 × (0.311)² + 0.8890 × (−0.689)² − (−0.689)(−0.144) − (−1)(0.096) = +0.514 eV. Charge 0 then relaxes by (−1056.5769 + (0.514)) − (−1057.4412 + (0.000)) = 1.38 eV.

The level is the difference of the two formation energies, 6.85 − (−0.65) = 7.50 eV above the valence band. Between the two relaxed structures the atoms move by ΔQ = √(Σ m Δr²) = 7.03 amu^½ Å, and the furthest by 0.57 Å. ΔQ counts only the supercell's atoms, so the frequency takes the relaxation energies E′ before any correction, 1.035 eV at charge +1 and 0.864 eV at 0. Taking that one coordinate as harmonic, ħω = ħ√(2E′)/ΔQ is then 13.2 and 12.1 meV. The Huang–Rhys factors, the corrected energies over those, are 125.1 and 113.9. An emission band's width is √(8 ln 2) S_g ħω_g √(coth(ħω_e/2kT)/S_e), where g is the state that it ends in and e the one that it starts from.

| The carrier comes from or goes to the | Zero-phonon line (eV) | Absorption (eV) | Emission (eV) | Width at 300 K (eV) |
|---|---|---|---|---|
| conduction band | 9.36 − 7.50 = 1.87 | 1.87 + 1.66 = 3.52 ± 0.11 | 1.87 − 1.38 = 0.49 ± 0.09 | 0.58 |
| valence band | 7.50 | 7.50 + 1.38 = 8.87 ± 0.09 | 7.50 − 1.66 = 5.84 ± 0.11 | 0.76 |

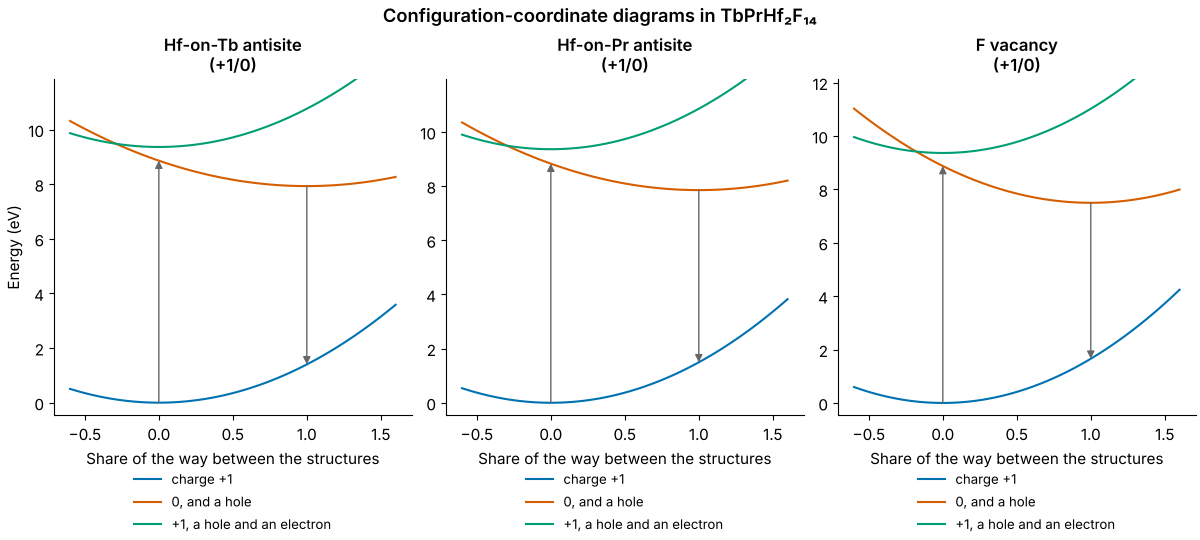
For three transitions that have a band shape, each charge state's energy along the straight line between the two relaxed structures, drawn as a parabola through its two calculated points. The arrow up is absorption of an electron from the valence band into the defect, and any arrow down is emission as a hole is caught. The green curve is the blue one raised by the gap.

### Limits

Only two points fix each parabola, so a large change of structure is described roughly. No transition's strength was calculated, nor the rate at which it would pass without light, so these are where bands would lie and not how bright they would be. An absorption above the gap would be hidden by the crystal's own. The error bars leave out the cell's size and the functional. The 4f shell of Tb and Pr is in the core, so its own absorption and emission are left out.
